# Simulated properties of KAsPo3, polymorph S10

The nominal charges in KAsPo3 are K +1, As +5 and Po -2. A structure search gave the polymorphs and their orderings their names. PET-MAD and PET-OMat are open learned potentials, and are named wherever they're used. These logs supplement a report on the compound, whose other calculations supply the inputs that aren't derived here.

S10, an ordered state, as partly relaxed in r²SCAN+rVV10 with no U, in fractional coordinates:
P1; a 6.558, b 12.908, c 13.333, α 94.6, β 94.2, γ 98.6
K 0.904 0.206 0.068
K 0.160 0.794 0.947
K 0.243 0.518 0.723
K 0.463 0.168 0.627
K 0.542 0.889 0.400
K 0.805 0.474 0.282
Po 0.773 0.560 0.822
Po 0.291 0.458 0.183
Po 0.787 0.309 0.838
Po 0.785 0.705 0.139
Po 0.295 0.304 0.875
Po 0.297 0.709 0.181
Po 0.046 0.885 0.502
Po 0.655 0.799 0.847
Po 0.954 0.632 0.511
Po 0.242 0.030 0.822
Po 0.464 0.648 0.525
Po 0.741 0.048 0.838
Po 0.416 0.224 0.162
Po 0.929 0.121 0.527
Po 0.398 0.970 0.167
Po 0.414 0.375 0.471
Po 0.915 0.973 0.205
Po 0.905 0.374 0.516
As 0.720 0.516 0.015
As 0.342 0.500 0.988
As 0.174 0.845 0.693
As 0.535 0.835 0.655
As 0.358 0.182 0.355
As 0.979 0.161 0.332
K has 7 or 8 Po at 3.46–4.18 Å; As has 2 Po at 2.71–2.81 Å; As–As contacts of 2.46–2.47 Å; Po–Po contacts of 3.20–3.24 Å.
By those neighbours, the K polyhedra share corners and edges with one another and form a three-dimensional network; no two As share an anion. All the bonds between cations and anions together form a three-dimensional network.

A calculation below may use another cell or other axes, or relax the structure again.

## Powder patterns and thermal motion of polymorph S10

DFT here is VASP in r²SCAN+rVV10.

The potential here is PET-MAD (pet-mad-s v1.6.0), an open one that learned r²SCAN and covers these elements. It has no spin–orbit coupling, and no bar covers that. Po is given a mass of 208.98, and the heat and damage of radioactive decay are left out.

A powder pattern is how a laboratory would recognise the phase. The lines' places follow from the cell by Bragg's law, λ = 2d sin θ, and their strengths from the structure factor F = Σ f·exp(−2π² g·U·g)·exp(2πi g·r), summed over the atoms. Here g is the reciprocal vector of length 1/d, r an atom's place, U its tensor of mean square displacements, and f its scattering strength. For X-rays f starts at the atomic number and falls with sin θ/λ, and for neutrons it's a fixed length, which doesn't grow with the atomic number. Both come from standard tables for neutral, natural atoms. The wavelength is set to λ = 1.5406 Å (copper Kα₁) throughout.

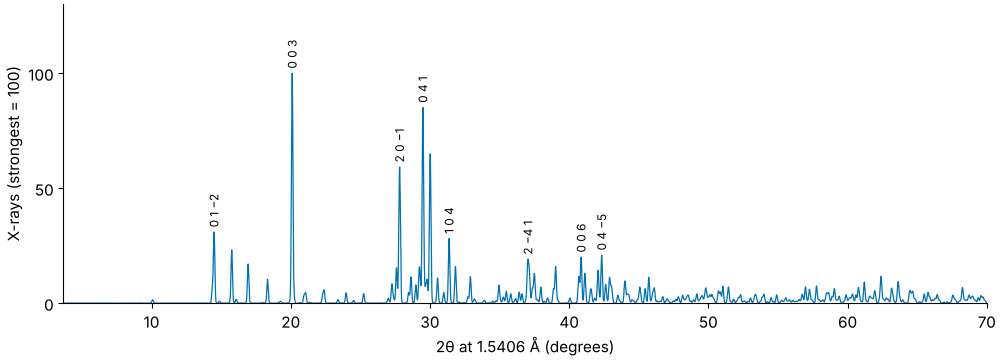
The calculated powder pattern of S10, for X-rays. Lines are given a full width of 0.12°, and some strong peaks are labelled, in the conventional cell of S10, by the reflection that adds the most at their top.

### Polymorph S10

DFT's static cell, in P1, has a = 6.558, b = 12.908 and c = 13.333 Å, with α = 94.6°, β = 94.2° and γ = 98.6°. No thermal expansion could be calculated for it, so that cell is used, and a warm sample's lines would shift.

Its harmonic phonons in PET-MAD aren't all real as interpolated, so no thermal factors are applied, and the lines at high angles are too strong.

#### The strongest X-ray line, worked through

For 0 0 3, d = 4.4135 Å, so 2θ = 20.10° and sin θ/λ = 0.1133 per Å. Each element's sum is over its atoms in the calculated cell of 30, and holds their phases.

| Element | f (electrons) | Sum, real part | Imaginary part |
| --- | --- | --- | --- |
| K | 16.34 | 2.909 | 0.438 |
| As | 29.92 | 5.708 | 0.692 |
| Po | 78.27 | −16.709 | −2.290 |

Adding f times each sum gives |F| = 1099.9 electrons. The line's strength is |F|² times the number of equivalent reflections, 2, times the Lorentz and polarisation factor (1 + cos²2θ)/(sin²θ·cos θ) = 62.7.

#### Lines

From 2θ = 3.1° to 70°, 214 distinct reflections reach 1% of the strongest for X-rays. These are the 150 strongest. Reflections that overlap are listed apart.

| h k l | d (Å) | 2θ (°) | Equivalents | X-ray F (electrons) | X-ray strength (strongest = 100) |
| --- | --- | --- | --- | --- | --- |
| 1 −1 0 | 6.1603 | 14.37 | 2 | 188.5 | 5.9 |
| 0 1 −2 | 6.1069 | 14.49 | 2 | 436.8 | 30.9 |
| 1 0 1 | 5.6187 | 15.76 | 2 | 413.2 | 23.3 |
| 1 −1 1 | 5.5075 | 16.08 | 2 | 112.8 | 1.7 |
| 1 1 −1 | 5.2304 | 16.94 | 2 | 381.5 | 17.1 |
| 1 0 −2 | 4.8360 | 18.33 | 2 | 322.5 | 10.4 |
| 0 0 3 | 4.4135 | 20.10 | 2 | 1099.9 | 100.0 |
| 0 2 2 | 4.3866 | 20.23 | 2 | 186.0 | 2.8 |
| 0 3 0 | 4.2363 | 20.95 | 2 | 208.9 | 3.3 |
| 1 2 0 | 4.2133 | 21.07 | 2 | 242.3 | 4.4 |
| 1 1 2 | 3.9845 | 22.29 | 2 | 224.1 | 3.4 |
| 1 −2 2 | 3.9662 | 22.40 | 2 | 283.5 | 5.3 |
| 1 −3 1 | 3.7088 | 23.97 | 2 | 281.5 | 4.5 |
| 1 −1 3 | 3.5261 | 25.24 | 2 | 284.0 | 4.1 |
| 1 −2 3 | 3.2985 | 27.01 | 2 | 206.1 | 1.9 |
| −1 3 2 | 3.2677 | 27.27 | 2 | 432.7 | 8.2 |
| 2 −1 0 | 3.2541 | 27.39 | 2 | 214.9 | 2.0 |
| 2 0 0 | 3.2300 | 27.59 | 2 | 601.3 | 15.4 |
| 0 3 −3 | 3.2077 | 27.79 | 2 | 601.5 | 15.2 |
| −2 1 1 | 3.2072 | 27.79 | 2 | 539.1 | 12.2 |
| 2 0 −1 | 3.2020 | 27.84 | 2 | 966.1 | 39.0 |
| 0 1 4 | 3.1335 | 28.46 | 2 | 327.5 | 4.3 |
| 2 −1 1 | 3.1149 | 28.63 | 2 | 535.8 | 11.3 |
| 2 0 1 | 3.0777 | 28.99 | 2 | 416.9 | 6.7 |
| 1 0 −4 | 3.0544 | 29.21 | 2 | 224.3 | 1.9 |
| 0 2 −4 | 3.0534 | 29.22 | 2 | 540.4 | 11.0 |
| 1 −4 0 | 3.0456 | 29.30 | 2 | 452.4 | 7.7 |
| 0 4 1 | 3.0268 | 29.49 | 2 | 1476.7 | 80.6 |
| 2 1 0 | 3.0200 | 29.56 | 2 | 492.1 | 8.9 |
| 2 0 −2 | 3.0066 | 29.69 | 2 | 409.7 | 6.1 |
| −2 1 2 | 2.9960 | 29.80 | 2 | 512.8 | 9.5 |
| 1 1 −4 | 2.9775 | 29.99 | 2 | 772.8 | 21.3 |
| 0 4 −2 | 2.9735 | 30.03 | 2 | 1148.3 | 46.9 |
| 0 3 3 | 2.9244 | 30.54 | 2 | 566.1 | 11.0 |
| 1 2 3 | 2.8834 | 30.99 | 2 | 369.0 | 4.5 |
| 2 −1 2 | 2.8502 | 31.36 | 2 | 559.0 | 10.1 |
| 1 0 4 | 2.8482 | 31.38 | 2 | 757.1 | 18.5 |
| 2 0 2 | 2.8093 | 31.83 | 2 | 713.8 | 16.0 |
| −2 3 1 | 2.7345 | 32.72 | 2 | 305.5 | 2.8 |
| 2 0 −3 | 2.7204 | 32.90 | 2 | 564.9 | 9.3 |
| 1 −4 3 | 2.5648 | 34.96 | 2 | 545.4 | 7.6 |
| 2 −1 3 | 2.5438 | 35.25 | 2 | 258.7 | 1.7 |
| 1 0 −5 | 2.5277 | 35.49 | 2 | 455.5 | 5.1 |
| 2 0 3 | 2.5059 | 35.80 | 2 | 400.3 | 3.9 |
| 2 −2 3 | 2.4828 | 36.15 | 2 | 288.9 | 2.0 |
| 2 −4 0 | 2.4657 | 36.41 | 2 | 357.8 | 3.0 |
| −1 4 3 | 2.4523 | 36.61 | 2 | 417.3 | 4.0 |
| 2 −4 1 | 2.4266 | 37.02 | 2 | 824.8 | 15.4 |
| −2 4 1 | 2.4214 | 37.10 | 2 | 577.1 | 7.5 |
| 2 0 −4 | 2.4180 | 37.15 | 2 | 543.1 | 6.6 |
| 2 3 −1 | 2.4058 | 37.35 | 2 | 519.9 | 6.0 |
| 1 4 2 | 2.3984 | 37.47 | 2 | 445.9 | 4.4 |
| −2 1 4 | 2.3972 | 37.49 | 2 | 429.9 | 4.1 |
| 2 3 0 | 2.3947 | 37.53 | 2 | 531.6 | 6.2 |
| 0 2 5 | 2.3680 | 37.97 | 2 | 551.3 | 6.5 |
| 2 −4 2 | 2.3152 | 38.87 | 2 | 532.6 | 5.8 |
| −2 4 2 | 2.3061 | 39.03 | 2 | 874.1 | 15.4 |
| 1 5 0 | 2.2487 | 40.06 | 2 | 298.6 | 1.7 |
| 2 0 4 | 2.2184 | 40.64 | 2 | 310.0 | 1.8 |
| 1 3 4 | 2.2164 | 40.67 | 2 | 310.1 | 1.8 |
| 2 3 −3 | 2.2152 | 40.70 | 2 | 532.4 | 5.2 |
| 2 −2 4 | 2.2142 | 40.72 | 2 | 382.0 | 2.7 |
| 0 0 6 | 2.2067 | 40.86 | 2 | 1036.8 | 19.5 |
| 0 4 4 | 2.1933 | 41.12 | 2 | 843.9 | 12.7 |
| 2 3 2 | 2.1728 | 41.53 | 2 | 521.3 | 4.8 |
| 2 −5 0 | 2.1688 | 41.61 | 2 | 460.5 | 3.7 |
| 2 −4 3 | 2.1580 | 41.83 | 2 | 336.9 | 2.0 |
| 2 −5 1 | 2.1475 | 42.04 | 2 | 446.9 | 3.4 |
| −2 4 3 | 2.1470 | 42.05 | 2 | 320.8 | 1.8 |
| −1 3 5 | 2.1453 | 42.09 | 2 | 749.6 | 9.5 |
| 0 4 −5 | 2.1333 | 42.33 | 2 | 1101.8 | 20.3 |
| −2 1 5 | 2.1204 | 42.60 | 2 | 504.9 | 4.2 |
| 2 4 −1 | 2.1194 | 42.62 | 2 | 372.5 | 2.3 |
| 2 4 0 | 2.1066 | 42.90 | 2 | 807.4 | 10.6 |
| 1 5 −3 | 2.1007 | 43.02 | 2 | 529.5 | 4.5 |
| 3 −2 1 | 2.0982 | 43.08 | 2 | 345.0 | 1.9 |
| 2 4 −2 | 2.0791 | 43.49 | 2 | 464.2 | 3.4 |
| 2 3 −4 | 2.0567 | 43.99 | 2 | 736.1 | 8.3 |
| −2 5 2 | 2.0483 | 44.18 | 2 | 437.7 | 2.9 |
| 2 4 1 | 2.0436 | 44.29 | 2 | 459.1 | 3.2 |
| 2 3 3 | 2.0095 | 45.08 | 2 | 527.8 | 4.1 |
| 2 4 −3 | 1.9942 | 45.44 | 2 | 467.9 | 3.1 |
| 2 −1 5 | 1.9934 | 45.46 | 2 | 410.8 | 2.4 |
| 2 −4 4 | 1.9831 | 45.71 | 2 | 817.3 | 9.4 |
| −2 4 4 | 1.9717 | 45.99 | 2 | 516.1 | 3.7 |
| 2 0 5 | 1.9666 | 46.12 | 2 | 661.9 | 6.1 |
| 2 4 2 | 1.9427 | 46.72 | 2 | 355.3 | 1.7 |
| 2 0 −6 | 1.8998 | 47.84 | 2 | 430.1 | 2.4 |
| −3 3 3 | 1.8889 | 48.13 | 2 | 395.4 | 2.0 |
| 1 6 1 | 1.8766 | 48.47 | 2 | 440.8 | 2.4 |
| 1 1 −7 | 1.8515 | 49.17 | 2 | 565.9 | 3.8 |
| 3 1 −4 | 1.8380 | 49.56 | 2 | 437.1 | 2.2 |
| 2 −5 4 | 1.8318 | 49.73 | 2 | 440.8 | 2.3 |
| 1 −4 6 | 1.8291 | 49.81 | 2 | 676.7 | 5.3 |
| −2 2 6 | 1.8264 | 49.89 | 2 | 405.6 | 1.9 |
| 2 4 3 | 1.8200 | 50.08 | 2 | 426.6 | 2.1 |
| 3 2 2 | 1.8182 | 50.13 | 2 | 400.6 | 1.8 |
| 2 5 1 | 1.8141 | 50.25 | 2 | 516.3 | 3.0 |
| −2 4 5 | 1.7992 | 50.70 | 2 | 568.9 | 3.6 |
| 2 2 5 | 1.7975 | 50.75 | 2 | 396.6 | 1.7 |
| 0 7 −2 | 1.7937 | 50.87 | 2 | 634.3 | 4.5 |
| 1 4 5 | 1.7879 | 51.04 | 2 | 807.7 | 7.2 |
| 1 0 7 | 1.7746 | 51.45 | 2 | 699.3 | 5.3 |
| 2 4 −5 | 1.7517 | 52.18 | 2 | 434.1 | 2.0 |
| −1 4 6 | 1.7476 | 52.31 | 2 | 561.6 | 3.3 |
| 2 3 −6 | 1.7255 | 53.03 | 2 | 463.3 | 2.2 |
| 3 1 −5 | 1.7144 | 53.40 | 2 | 538.5 | 2.9 |
| 2 1 6 | 1.7008 | 53.86 | 2 | 452.9 | 2.0 |
| 2 0 −7 | 1.6971 | 53.99 | 2 | 588.7 | 3.3 |
| 1 5 −6 | 1.6710 | 54.90 | 2 | 624.6 | 3.6 |
| −3 3 5 | 1.6528 | 55.56 | 2 | 493.1 | 2.2 |
| 2 4 −6 | 1.6217 | 56.72 | 2 | 565.3 | 2.8 |
| 4 0 −1 | 1.6200 | 56.78 | 2 | 462.7 | 1.8 |
| −4 1 2 | 1.6152 | 56.97 | 2 | 860.4 | 6.3 |
| 4 −1 1 | 1.6074 | 57.27 | 2 | 783.5 | 5.2 |
| 0 8 −1 | 1.5948 | 57.76 | 2 | 936.3 | 7.3 |
| −1 8 1 | 1.5767 | 58.49 | 2 | 523.3 | 2.2 |
| 4 −3 1 | 1.5734 | 58.63 | 2 | 536.7 | 2.3 |
| 0 4 7 | 1.5631 | 59.05 | 2 | 826.7 | 5.4 |
| 1 3 −8 | 1.5546 | 59.40 | 2 | 584.7 | 2.7 |
| 3 −4 5 | 1.5432 | 59.89 | 2 | 625.9 | 3.0 |
| 0 7 4 | 1.5333 | 60.32 | 2 | 498.5 | 1.9 |
| −3 3 6 | 1.5320 | 60.37 | 2 | 522.6 | 2.0 |
| 0 4 −8 | 1.5267 | 60.60 | 2 | 626.6 | 2.9 |
| 4 −4 1 | 1.5233 | 60.75 | 2 | 540.3 | 2.2 |
| 2 −8 0 | 1.5228 | 60.78 | 2 | 738.8 | 4.0 |
| 2 −8 1 | 1.5211 | 60.85 | 2 | 540.0 | 2.1 |
| 0 8 2 | 1.5134 | 61.19 | 2 | 1022.5 | 7.6 |
| −4 4 2 | 1.5125 | 61.23 | 2 | 510.7 | 1.9 |
| 2 −4 7 | 1.5051 | 61.57 | 2 | 493.2 | 1.7 |
| 4 0 −4 | 1.5033 | 61.65 | 2 | 493.6 | 1.7 |
| 2 7 −2 | 1.4876 | 62.37 | 2 | 532.4 | 2.0 |
| 0 8 −4 | 1.4867 | 62.41 | 2 | 1030.3 | 7.4 |
| 3 0 6 | 1.4789 | 62.78 | 2 | 570.1 | 2.2 |
| 0 0 9 | 1.4712 | 63.15 | 2 | 566.2 | 2.2 |
| 4 −5 0 | 1.4710 | 63.15 | 2 | 728.8 | 3.6 |
| 2 −8 3 | 1.4613 | 63.63 | 2 | 835.4 | 4.7 |
| 2 7 −3 | 1.4607 | 63.65 | 2 | 759.0 | 3.8 |
| 4 3 −1 | 1.4447 | 64.44 | 2 | 801.5 | 4.2 |
| −1 1 9 | 1.4431 | 64.52 | 2 | 673.7 | 2.9 |
| −4 1 5 | 1.4400 | 64.68 | 2 | 671.7 | 2.9 |
| 4 −1 4 | 1.4236 | 65.52 | 2 | 546.4 | 1.9 |
| −2 8 3 | 1.4187 | 65.77 | 2 | 732.3 | 3.3 |
| 1 −8 5 | 1.4163 | 65.90 | 2 | 550.6 | 1.9 |
| −4 5 3 | 1.4061 | 66.44 | 2 | 739.8 | 3.3 |
| 4 −5 3 | 1.3852 | 67.57 | 2 | 587.5 | 2.0 |
| 4 3 2 | 1.3733 | 68.24 | 2 | 729.2 | 3.1 |
| 4 3 −4 | 1.3727 | 68.27 | 2 | 798.8 | 3.7 |
| −4 4 5 | 1.3534 | 69.38 | 2 | 575.6 | 1.8 |
| 1 −4 9 | 1.3503 | 69.57 | 2 | 683.9 | 2.6 |

### Limits

Texture, absorption, anomalous scattering and diffuse scattering are left out. The peaks' angles have no error bar, since PET-MAD's relaxed structure is too far from DFT's for their lines to be compared. No thermal factors or expansion could be calculated for S10, since too many of its interpolated phonons in PET-MAD are imaginary. No neutron scattering length is tabulated for Po in pymatgen, so there is no neutron pattern.
